# Simulated properties of Yb2Os3S8O24, polymorph S3

The nominal charges in Yb2Os3S8O24 are Yb +2, Os +4, S +4 and O -2. A structure search gave the polymorphs and their orderings their names. “The learned potential” is the interatomic potential of that search. Our DFT code, like VASP, is a plane-wave DFT code. r²SCAN+EpsX is a hybrid whose share of exact exchange is set by the crystal's calculated ε∞. These logs supplement a report on the compound, whose other calculations supply the inputs that aren't derived here.

S3, an ordered state, as partly relaxed in r²SCAN+rVV10 with no U, in fractional coordinates:
P1; a 7.265, b 7.650, c 10.022, α 104.1, β 96.5, γ 107.0
Yb 0.749 0.849 0.543
Yb 0.201 0.160 0.455
Os 0.494 0.496 0.001
Os 0.499 0.999 0.000
Os 0.992 0.497 0.004
S 0.773 0.746 0.868
S 0.427 0.917 0.660
S 0.851 0.685 0.272
S 0.127 0.305 0.734
S 0.641 0.109 0.353
S 0.213 0.242 0.127
S 0.322 0.699 0.028
S 0.667 0.299 0.980
O 0.257 0.073 0.047
O 0.223 0.407 0.642
O 0.574 0.915 0.369
O 0.281 0.963 0.576
O 0.998 0.602 0.213
O 0.838 0.770 0.740
O 0.754 0.583 0.363
O 0.013 0.109 0.647
O 0.647 0.100 0.201
O 0.051 0.264 0.033
O 0.935 0.726 0.962
O 0.360 0.903 0.796
O 0.388 0.416 0.169
O 0.736 0.920 0.946
O 0.717 0.703 0.158
O 0.624 0.060 0.686
O 0.497 0.204 0.395
O 0.271 0.287 0.842
O 0.839 0.216 0.431
O 0.594 0.575 0.832
O 0.990 0.395 0.797
O 0.960 0.882 0.363
O 0.139 0.207 0.249
O 0.443 0.731 0.587
Yb has 6 or 7 O at 2.20–2.52 Å; Os has 4 O at 2.01–2.09 Å; S has 0 or 4 O at 1.45–1.52 Å; Os–S contacts of 2.22–2.35 Å.
By those neighbours, the Yb polyhedra share edges with one another and form isolated groups; no two Os share an anion; no two S share an anion. All the bonds between cations and anions together form isolated groups and a three-dimensional network.

A calculation below may use another cell or other axes, or relax the structure again.

## Magnetism of Yb2Os3S8O24, polymorph S3

These runs look for the magnetic ground state. They fix a Hubbard U, try several fillings of the open shells, and go on to compare spin orders where there are any to compare.

Starting structure, polymorph S3, from a relaxation in r²SCAN+rVV10 that didn't meet its tolerances
atoms  volume (Å³ an atom)
37     13.684

Our DFT code, linear response in r²SCAN+U, polymorph S3, in a first state, with U in = Os 4.0 eV, Yb 4.0 eV, cell repeated 1×1×1
Crystal: 37 atoms, lattice volume = 506.311 Å³
Yb (atom 32 and its equivalents): n₀ = 13.2036, χ₀ = -0.9888 eV⁻¹, χ = -0.0984 eV⁻¹, U = -1.554 eV
Yb (atom 33 and its equivalents): n₀ = 13.2720, χ₀ = -0.9951 eV⁻¹, χ = -0.0954 eV⁻¹, U = -1.051 eV
Os (atom 34 and its equivalents): n₀ = 6.3082, χ₀ = -0.3526 eV⁻¹, χ = -0.1539 eV⁻¹, U = 3.563 eV
Os (atom 35 and its equivalents): n₀ = 6.2968, χ₀ = -0.2917 eV⁻¹, χ = -0.1432 eV⁻¹, U = 3.538 eV
Os (atom 36 and its equivalents): n₀ = 6.3424, χ₀ = -0.2750 eV⁻¹, χ = -0.1382 eV⁻¹, U = 3.580 eV

Our DFT code, linear response in r²SCAN+U, polymorph S3, in the lowest state of an earlier search, with U in = Os 3.56 eV, Yb 4.0 eV, cell repeated 1×1×1
Crystal: 37 atoms, lattice volume = 506.311 Å³
Yb (atom 32 and its equivalents): n₀ = 13.1337, χ₀ = -0.9891 eV⁻¹, χ = -0.1183 eV⁻¹, U = 6.926 eV
Yb (atom 33 and its equivalents): n₀ = 13.1983, χ₀ = -0.9890 eV⁻¹, χ = -0.1172 eV⁻¹, U = 6.979 eV
Os (atom 34 and its equivalents): n₀ = 6.5432, χ₀ = -0.5450 eV⁻¹, χ = -0.1642 eV⁻¹, U = 4.137 eV
Os (atom 35 and its equivalents): n₀ = 6.3002, χ₀ = -0.3418 eV⁻¹, χ = -0.1480 eV⁻¹, U = 3.791 eV
Os (atom 36 and its equivalents): n₀ = 6.3384, χ₀ = -0.3227 eV⁻¹, χ = -0.1451 eV⁻¹, U = 3.761 eV

Our DFT code, linear response in r²SCAN+U, polymorph S3, in the lowest state of the search below, with U in = Os 3.9 eV, Yb 6.95 eV, cell repeated 1×1×1
Crystal: 37 atoms, lattice volume = 506.311 Å³
Yb (atom 32 and its equivalents): n₀ = 12.9830, χ₀ = -0.0159 eV⁻¹, χ = -0.0156 eV⁻¹, U = 1.222 eV
Yb (atom 33 and its equivalents): n₀ = 12.9782, χ₀ = -0.9819 eV⁻¹, χ = -0.0581 eV⁻¹, U = 16.201 eV
Os (atom 34 and its equivalents): n₀ = 6.5399, χ₀ = -0.3420 eV⁻¹, χ = -0.1513 eV⁻¹, U = 3.650 eV
Os (atom 35 and its equivalents): n₀ = 6.3010, χ₀ = -0.2925 eV⁻¹, χ = -0.1450 eV⁻¹, U = 3.444 eV
Os (atom 36 and its equivalents): n₀ = 6.3391, χ₀ = -0.2824 eV⁻¹, χ = -0.1423 eV⁻¹, U = 3.462 eV



Occupation-matrix control in r²SCAN+U, polymorph S3, Yb with 13 electrons: 12 of 12 starts converged (its two orbital bases give 11 distinct high-spin fillings), and the lowest 10 are listed.

start                                                                                     above lowest (eV an ion)  gap (eV)  moments (μB)
↑ x3 y3 z3 x(y2-z2) y(z2-x2) z(x2-y2) xyz, ↓ x3 z3 x(y2-z2) y(z2-x2) z(x2-y2) xyz         0.0000                    0.16      S |m| 0.00 to 0.16 Yb -0.99,+0.99 Os |m| 0.34 to 0.50
↑ x3 y3 z3 x(y2-z2) y(z2-x2) z(x2-y2) xyz, ↓ x3 y3 z3 x(y2-z2) y(z2-x2) z(x2-y2)          0.0000                    0.16      S |m| 0.00 to 0.16 Yb -0.99,+0.99 Os |m| 0.34 to 0.50
↑ z3 xz2 yz2 z(x2-y2) xyz x(x2-3y2) y(3x2-y2), ↓ z3 yz2 z(x2-y2) xyz x(x2-3y2) y(3x2-y2)  0.0002                    0.15      S |m| 0.00 to 0.16 Yb -0.99,-0.99 Os |m| 0.34 to 0.50
↑ x3 y3 z3 x(y2-z2) y(z2-x2) z(x2-y2) xyz, ↓ y3 z3 x(y2-z2) y(z2-x2) z(x2-y2) xyz         0.0008                    0.15      S |m| 0.00 to 0.16 Yb -0.99,-0.99 Os |m| 0.34 to 0.50
↑ z3 xz2 yz2 z(x2-y2) xyz x(x2-3y2) y(3x2-y2), ↓ z3 xz2 yz2 z(x2-y2) xyz y(3x2-y2)        0.0011                    0.16      S |m| 0.00 to 0.16 Yb -0.99,+0.99 Os |m| 0.34 to 0.50
↑ x3 y3 z3 x(y2-z2) y(z2-x2) z(x2-y2) xyz, ↓ x3 y3 x(y2-z2) y(z2-x2) z(x2-y2) xyz         0.0012                    0.16      S |m| 0.00 to 0.16 Yb +0.99,+0.99 Os |m| 0.34 to 0.50
↑ x3 y3 z3 x(y2-z2) y(z2-x2) z(x2-y2) xyz, ↓ x3 y3 z3 x(y2-z2) y(z2-x2) z(x2-y2) xyz      0.0015                    0.16      S |m| 0.00 to 0.16 Yb +0.99,+0.99 Os |m| 0.34 to 0.50
↑ z3 xz2 yz2 z(x2-y2) xyz x(x2-3y2) y(3x2-y2), ↓ z3 xz2 z(x2-y2) xyz x(x2-3y2) y(3x2-y2)  0.0025                    0.15      S |m| 0.00 to 0.16 Yb -0.99,-0.99 Os |m| 0.34 to 0.50
↑ z3 xz2 yz2 z(x2-y2) xyz x(x2-3y2) y(3x2-y2), ↓ z3 xz2 yz2 z(x2-y2) xyz x(x2-3y2)        0.0025                    0.16      S |m| 0.00 to 0.16 Yb -0.99,+0.99 Os |m| 0.34 to 0.50
↑ x3 y3 z3 x(y2-z2) y(z2-x2) z(x2-y2) xyz, ↓ x3 y3 z3 y(z2-x2) z(x2-y2) xyz               0.0032                    0.15      S |m| 0.00 to 0.16 Yb -0.99,-0.99 Os |m| 0.34 to 0.50

Occupation-matrix control in r²SCAN+U, polymorph S3, Os with 5 electrons: 5 of 5 starts converged (the shell has 1 high-spin filling), and the lowest 5 are listed
start                        above lowest (eV an ion)  gap (eV)  moments (μB)
↑ xz yz xy, ↓ xz yz          0.0000                    0.16      S |m| 0.00 to 0.16 Yb +0.99,+0.99 Os |m| 0.34 to 0.50
↑ z2 xz yz x2-y2 xy, ↓ none  0.0001                    0.15      S |m| 0.00 to 0.15 Yb +0.99,+0.99 Os |m| 0.34 to 0.50
↑ xz yz xy, ↓ yz xy          0.0014                    0.16      S |m| 0.00 to 0.16 Yb -0.99,-0.99 Os |m| 0.34 to 0.50
↑ z2 xz yz xy, ↓ yz          0.1215                    0.00      S |m| 0.00 to 0.17 Yb +0.98,+0.77 Os |m| 0.63 to 0.68
↑ z2 xz yz xy, ↓ xz          0.1215                    0.00      S |m| 0.00 to 0.17 Yb +0.98,+0.77 Os |m| 0.63 to 0.68

U-ramping in r²SCAN+U, polymorph S3
share of U  E (eV)        gap (eV)
0           -82688.74449  0.0
0.1         -82687.66755  0.0
0.2         -82686.61048  0.0
0.4         -82684.56618  0.0
0.6         -82682.59218  0.0
0.8         -82680.7606   0.012
1           -82679.12883  0.165

The routes to the ground state at that U, polymorph S3. Each is named for its start, which the run is free to leave. The fillings tried have the nominal charge's count of electrons, or one within an electron of it. Where none of them beat the state that the search began with, an element's lowest filling is that state's
route                          E (eV)        gap (eV)  moments (μB)
lowest of all                  -82679.12883  0.165     S +0.00,+0.00,+0.00,+0.00,+0.00,+0.00,+0.06,+0.11 Yb -0.99,-0.99 Os -0.37,+0.66,+0.66
each element's lowest filling  -82679.06782  0.153     S +0.00,+0.00,+0.00,+0.00,+0.00,+0.00,-0.08,-0.16 Yb +0.99,+0.99 Os +0.34,+0.49,+0.50
Our code's search              -82679.06814  0.158     S +0.00,+0.00,+0.00,+0.00,+0.00,+0.00,-0.08,-0.16 Yb -0.99,+0.99 Os +0.34,+0.49,+0.50
U-ramping                      -82679.12883  0.165     S +0.00,+0.00,+0.00,+0.00,+0.00,+0.00,+0.06,+0.11 Yb -0.99,-0.99 Os -0.37,+0.66,+0.66

Unlike fillings after relaxation of the cell and atoms in r²SCAN+U+D4, polymorph S3. The spin orders are calculated on filling 3
state      atoms  volume (Å³ an atom)  space group  E (eV)        gap (eV)  moments (μB)
filling 1  37     13.908               P1           -82682.43705  0.411     S +0.00,+0.00,+0.00,+0.00,+0.00,+0.00,-0.12,-0.19 Yb +0.99,+0.99 Os +0.41,+0.52,+0.52
filling 2  37     13.909               P1           -82682.43703  0.411     S +0.00,+0.00,+0.00,+0.00,+0.00,+0.00,-0.12,-0.19 Yb +0.99,+0.99 Os +0.41,+0.52,+0.52
filling 3  37     13.912               P1           -82682.43712  0.411     S -0.00,-0.00,-0.00,-0.00,-0.00,-0.00,+0.12,+0.19 Yb +0.99,-0.99 Os -0.41,-0.52,-0.52

The same in HSE06+D4, polymorph S3
state      E (eV)        gap (eV)  moments (μB)
filling 3  -82575.80721  0.532     S -0.00,-0.00,-0.00,-0.00,-0.00,-0.00,-0.11,+0.12 Yb +0.99,-0.99 Os -0.02,-0.58,-0.57
filling 1  -82575.80763  0.529     S +0.00,+0.00,+0.00,+0.00,+0.00,+0.00,+0.11,-0.12 Yb +0.99,+0.99 Os +0.01,+0.58,+0.57

The primitive cell to which the supercells and wavevectors below refer, and its spins, polymorph S3
a =   7.4136   0.0561   0.0457  (Å; length 7.414)
b =  -2.3092   7.3671   0.0348  (Å; length 7.721)
c =  -0.9675  -2.7545   9.3780  (Å; length 9.822)
element  fractional position   moment (μB)
Yb       0.7513 0.8777 0.5427  +0.99
Yb       0.2064 0.1394 0.4532  -0.99
Os       0.4976 0.5005 0.0004  -0.41
Os       0.5004 0.0016 0.0018  -0.52
Os       0.9976 0.5031 0.0029  -0.52

The order that is called the lowest from here on, polymorph S3
ududd in 100/010/001

Our DFT code, HSE06, polymorph S3, the lowest order, run in supercell 100/010/001
Crystal: 37 atoms, lattice volume = 514.731 Å³
Magnetization: -2.0000 μB (143.0000 up, 145.0000 down)
Absolute magnetization: 5.0911 μB (∫|ρ↑−ρ↓|, with the PAW one-centre terms)
E sigma→0 (E₀):  -82569.608863 eV

Our DFT code, HSE06, polymorph S3, a rival (udduu in 100/010/001), run in supercell 100/010/001
Crystal: 37 atoms, lattice volume = 514.731 Å³
Magnetization: 2.0000 μB (145.0000 up, 143.0000 down)
Absolute magnetization: 5.0925 μB (∫|ρ↑−ρ↓|, with the PAW one-centre terms)
E sigma→0 (E₀):  -82569.609006 eV

No Monte Carlo for polymorph S3, as the fit doesn't determine the couplings: it misses an order that is left out by over two fifths of the rms energy
range of the orders' energies, a spin, over k_B (K): 130

The lowest order after its own relaxation in r²SCAN+U+D4, polymorph S3
state         atoms  volume (Å³ an atom)  space group  E (eV)        gap (eV)  moments (μB)
lowest order  37     13.899               P1           -82682.47881  0.556     S -0.00,-0.00,-0.00,-0.00,-0.00,-0.00,-0.09,-0.14 Yb +0.99,-0.99 Os +0.41,-0.68,-0.68



Our DFT code, the lowest of the runs with spin–orbit coupling, polymorph S3. Fully relativistic potentials give this energy a zero of its own.
r²SCAN+U gives a shell that isn't half full too little orbital moment, in an f shell by several times, so its orbital and total moments here are unreliable
Magnetization: |M| = 3.7125 μB,  M = (-3.3921, +1.4759, -0.3131) μB
E sigma→0 (E₀):  -82555.226606 eV
--- Hubbard shell moments (per corrected site; Tr N in electrons; μ in μ_B) ---
  shell 0 (Yb): Tr N=12.9817  μ_S=(-0.8231, +0.3480, -0.0842)  μ_L=(-0.5616, +0.2400, -0.0522)  μ=(-1.3846, +0.5880, -0.1364)
  shell 1 (Yb): Tr N=12.9783  μ_S=(-0.8235, +0.3474, -0.0843)  μ_L=(-0.5590, +0.2336, -0.0512)  μ=(-1.3825, +0.5810, -0.1355)
  shell 2 (Os): Tr N=6.4601  μ_S=(+0.5229, -0.2390, +0.0629)  μ_L=(+0.1936, -0.0878, -0.0178)  μ=(+0.7165, -0.3268, +0.0451)
  shell 3 (Os): Tr N=6.2609  μ_S=(-0.8859, +0.3573, -0.0734)  μ_L=(-0.2800, -0.0627, +0.0247)  μ=(-1.1659, +0.2946, -0.0487)
  shell 4 (Os): Tr N=6.2892  μ_S=(-0.8500, +0.3911, -0.0916)  μ_L=(-0.1041, +0.2659, -0.0261)  μ=(-0.9541, +0.6570, -0.1178)

### Limits

An order is the lowest only among the collinear ones that were tried, and on the one state of the open shells that they started from. Any temperature is for classical spins with fitted couplings. For an open f shell that isn't half filled, those leave out the shell's large anisotropy, and the temperature is no prediction.

## Thermal expansion and heat capacity of polymorph S3

The phonons here are calculated in the learned interatomic potential that was used for the structure search.

### Polymorph S3

The structure (P1, 37 atoms) was taken from DFT and relaxed again in the learned potential, since phonons need a structure at rest in the forces that are used. Its volume went from 13.684 to 13.620 Å³ per atom, a change of −0.5%, and the furthest that an atom moved within the cell was 0.164 Å. The conventional cell is then a = 7.262, b = 7.698 and c = 9.897 Å, with α = 103.7°, β = 95.6° and γ = 107.5°.

The force constants come from moving each of the 37 atoms of the primitive cell by ±0.02 Å along three axes, in a supercell of 2997 atoms whose shortest repeat is 36.8 Å. On a mesh of 8×8×6 wave vectors, which avoids Γ, the frequencies reach 38.18 THz and average 14.95 THz. As interpolated, the lowest is imaginary, at 0.76i THz, and the 0.35% of the modes that are imaginary or under 0.1 THz are left out of every sum.

The softest interpolated modes were calculated again in supercells that hold their wave vectors, which are given in the conventional cell's reciprocal axes.

| q | Atoms in the supercell | Lowest mode as interpolated (THz) | Calculated directly (THz) |
| --- | --- | --- | --- |
| (1/2, 0, 1/2) | 74 | 0.78i | 0.78i |

The harmonic modes give the following.

| T (K) | Heat capacity at a fixed cell (J/(K mol of atoms)) | Vibrational entropy (J/(K mol of atoms)) |
| --- | --- | --- |
| 50 | 3.05 | 1.69 |
| 100 | 7.08 | 5.10 |
| 150 | 10.15 | 8.58 |
| 200 | 12.54 | 11.84 |
| 250 | 14.48 | 14.85 |
| 300 | 16.07 | 17.64 |
| 350 | 17.39 | 20.22 |
| 400 | 18.48 | 22.61 |
| 450 | 19.38 | 24.84 |
| 500 | 20.12 | 26.92 |
| 600 | 21.26 | 30.70 |
| 700 | 22.05 | 34.04 |
| 800 | 22.62 | 37.02 |
| 900 | 23.04 | 39.71 |
| 1000 | 23.35 | 42.16 |

As a test, six supercells were drawn from the harmonic phonons' own distribution of displacements, with zero-point motion. This is the rms force that the harmonic constants miss in them, as a share of the whole, at the first of 100, 300 and 600 K where it passes 40%. The test's supercell is smaller than the phonons', and has harmonic constants of its own. A large share need not shift an element's mean frequency much.

| T (K) | All atoms of S3 | O | S | Yb | Os |
| --- | --- | --- | --- | --- | --- |
| 600 | 36% | 40% | 28% | 67% | 30% |

Polymorph S3's thermal expansion couldn't be calculated. To first order, warming to 300 K would strain it by 0.4% in the mean and 11.4% along one direction, and that theory is used only up to 1.7% and 3%. On the 8×8×6 mesh that gives the expansion, which can miss softer modes between its points, its lowest interpolated branch reaches 0.76i THz, and so soft a branch can make the strains from warming far too large. With the force constants interpolated between the supercell's own wave vectors, S3 has imaginary modes down to 0.78i THz, which are left out of any sum that meets them. At q = (1/2, 0, 1/2) in the conventional cell's reciprocal axes, interpolation gives 0.78i THz, and a supercell that holds that wave vector gives 0.78i THz. So the structure may distort when cold, and values that hang on the lowest modes are unsure. The potential has no spins, so magnetic order, its heat capacity and its coupling to the lattice are left out. For Yb in S3 67% of the rms force isn't harmonic at 600 K, so that element's motion is rough from there. No separate long-range electric term is added to the phonons, so the splitting of longitudinal from transverse optical modes is missing at Γ and rough near it. Values above room temperature assume that the phase survives. The electrons' heat capacity is left out.

## Inelastic neutron scattering of polymorph S3

The phonons here are calculated in the learned interatomic potential that was used for the structure search.

A neutron that creates a phonon loses that phonon's energy, so the scattering at each momentum transfer Q maps the spectrum. For one mode of angular frequency ω and eigenvector e, the strength is |Σ b·exp(−Q·U·Q/2)·(Q·e)/√m|²·(n + 1)·ħ/(2ω). Σ runs over the primitive cell's N atoms, b is the natural element's coherent scattering length in pymatgen's table, U the atom's mean square displacement, m its mass and n the mode's occupation. The dynamical matrix is taken at Q with the atoms' positions in its phases, so e already holds the phase factor through which the atoms interfere. S(Q, E) is the sum of the strengths in an energy bin, averaged over the directions of Q, and divided by N and by the bin's width. Modes under 0.1 THz are left out.

### Polymorph S3

The phonons are the learned potential's, from a supercell of 2997 atoms. In each of 40 shells of Q, 0.25 1/Å thick, 100 vectors were drawn at random. The table gives S(Q, E) in thousandths of fm² per meV and atom, averaged over ranges of Q in 1/Å. Empty rows are skipped. Below the optical modes the scattering comes from few of the vectors, and is the least sure. Warming fills the low modes, but its thermal factor also weakens every one-phonon line, so the warm spectrum can lie under the cold one at high energies.

| Energy (meV) | 20 K, Q 0 to 2 | 20 K, Q 2 to 4 | 20 K, Q 4 to 6 | 20 K, Q 6 to 8 | 20 K, Q 8 to 10 | 300 K, Q 2 to 10 |
| --- | --- | --- | --- | --- | --- | --- |
| 0.0 to 2.6 | 2.7 | 36.1 | 114.9 | 141.1 | 228.9 | 654.2 |
| 2.6 to 5.2 | 1.8 | 19.3 | 43.8 | 71.6 | 112.8 | 200.0 |
| 5.2 to 7.8 | 2.9 | 31.5 | 71.8 | 129.4 | 202.4 | 250.5 |
| 7.8 to 10.4 | 3.2 | 35.7 | 84.2 | 147.3 | 220.6 | 222.8 |
| 10.4 to 13.0 | 2.6 | 29.4 | 66.9 | 119.1 | 187.7 | 157.2 |
| 13.0 to 15.6 | 2.0 | 18.6 | 47.0 | 78.6 | 129.6 | 90.8 |
| 15.6 to 18.2 | 2.5 | 24.8 | 63.6 | 101.6 | 160.9 | 102.4 |
| 18.2 to 20.9 | 1.9 | 19.9 | 50.3 | 84.8 | 129.6 | 74.6 |
| 20.9 to 23.5 | 1.6 | 17.7 | 43.3 | 70.7 | 110.2 | 59.6 |
| 23.5 to 26.1 | 1.4 | 13.1 | 32.9 | 54.7 | 82.4 | 41.9 |
| 26.1 to 28.7 | 1.9 | 17.6 | 44.9 | 73.9 | 114.0 | 54.6 |
| 28.7 to 31.3 | 1.4 | 12.0 | 30.7 | 51.3 | 77.2 | 35.5 |
| 31.3 to 33.9 | 1.5 | 10.0 | 24.9 | 43.3 | 63.8 | 27.0 |
| 33.9 to 36.5 | 0.6 | 5.3 | 13.0 | 21.3 | 35.6 | 13.7 |
| 36.5 to 39.1 | 1.5 | 11.6 | 30.6 | 51.4 | 80.3 | 32.9 |
| 39.1 to 41.7 | 1.1 | 8.4 | 22.9 | 35.9 | 57.5 | 24.1 |
| 41.7 to 44.3 | 0.8 | 5.4 | 13.9 | 24.1 | 37.3 | 15.4 |
| 44.3 to 46.9 | 0.1 | 0.8 | 1.9 | 3.7 | 5.0 | 2.3 |
| 46.9 to 49.5 | 0.1 | 0.5 | 1.3 | 2.0 | 3.5 | 1.5 |
| 49.5 to 52.1 | 0.0 | 0.1 | 0.4 | 0.6 | 0.9 | 0.4 |
| 52.1 to 54.7 | 0.8 | 4.9 | 13.6 | 23.2 | 34.4 | 12.0 |
| 54.7 to 57.3 | 0.8 | 4.4 | 12.2 | 20.7 | 28.7 | 9.3 |
| 57.3 to 60.0 | 0.5 | 2.5 | 7.5 | 13.2 | 17.9 | 5.8 |
| 60.0 to 62.6 | 0.9 | 5.2 | 14.9 | 25.6 | 36.3 | 13.7 |
| 62.6 to 65.2 | 0.7 | 3.4 | 10.4 | 17.4 | 24.3 | 8.9 |
| 65.2 to 67.8 | 0.8 | 3.5 | 10.4 | 18.3 | 27.0 | 10.1 |
| 73.0 to 75.6 | 0.9 | 4.2 | 14.4 | 22.9 | 35.6 | 12.1 |
| 75.6 to 78.2 | 1.5 | 6.6 | 22.8 | 38.5 | 56.9 | 17.0 |
| 78.2 to 80.8 | 0.3 | 1.5 | 5.3 | 7.9 | 13.4 | 3.9 |
| 80.8 to 83.4 | 0.6 | 3.0 | 9.8 | 16.8 | 26.0 | 9.0 |
| 83.4 to 86.0 | 0.6 | 2.8 | 9.5 | 16.2 | 23.7 | 8.5 |
| 86.0 to 88.6 | 0.4 | 1.5 | 5.5 | 9.5 | 13.8 | 4.9 |
| 125.1 to 127.7 | 0.3 | 0.8 | 2.5 | 5.2 | 6.9 | 2.3 |
| 127.7 to 130.3 | 1.6 | 4.2 | 13.5 | 26.2 | 35.3 | 12.2 |
| 130.3 to 132.9 | 0.3 | 2.4 | 4.6 | 10.4 | 12.7 | 4.8 |
| 132.9 to 135.5 | 0.2 | 1.7 | 2.9 | 6.9 | 8.9 | 3.2 |
| 135.5 to 138.2 | 0.2 | 2.1 | 3.4 | 7.8 | 10.3 | 3.6 |
| 138.2 to 140.8 | 0.2 | 2.5 | 4.1 | 9.6 | 12.2 | 4.6 |
| 140.8 to 143.4 | 0.1 | 1.6 | 2.3 | 5.2 | 7.5 | 2.7 |
| 143.4 to 146.0 | 0.1 | 1.7 | 2.4 | 5.9 | 7.4 | 2.7 |
| 146.0 to 148.6 | 0.1 | 1.3 | 1.8 | 4.6 | 6.0 | 2.0 |
| 148.6 to 151.2 | 0.0 | 0.4 | 0.7 | 1.6 | 2.0 | 0.6 |
| 151.2 to 153.8 | 0.0 | 0.6 | 0.9 | 2.4 | 2.8 | 0.9 |
| 153.8 to 156.4 | 0.0 | 0.4 | 0.5 | 1.1 | 1.4 | 0.5 |
| 156.4 to 159.0 | 0.0 | 0.4 | 0.6 | 1.5 | 2.0 | 0.6 |

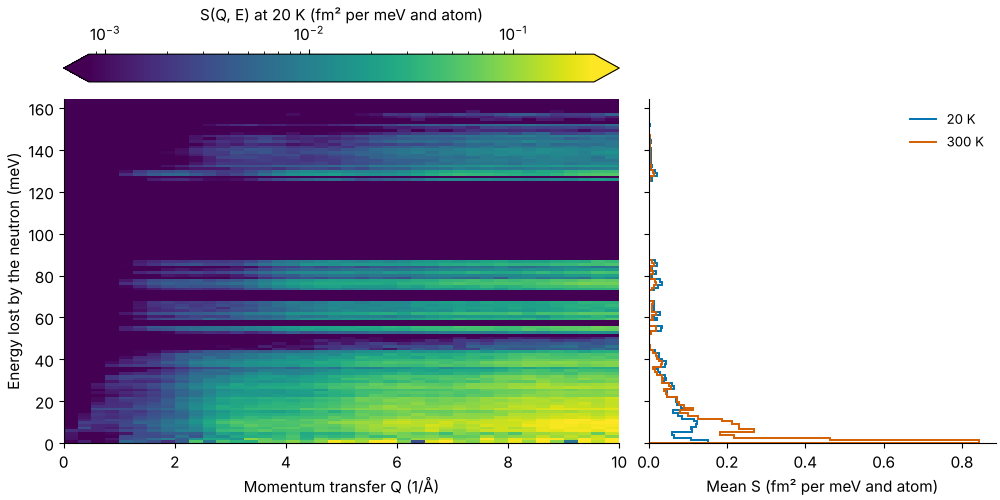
The coherent one-phonon scattering by a powder of S3 at 20 K (left, on a logarithmic scale), and its mean over Q from 2 to 10 1/Å at two temperatures (right). The speckle comes from sampling 100 vectors in each shell of Q.

These are the peaks of the mean spectrum at 20 K. A peak is a bin, 1.30 meV wide, that stands over three combined standard errors above the dip between it and any higher one. The search starts after the first bin that lies wholly above 0.1 THz, and at most the ten highest are listed.

| Energy (meV) | THz | S (fm² per meV and atom) | Standard error of S over ten batches of directions |
| --- | --- | --- | --- |
| 9.8 | 2.36 | 0.1242 | ±0.0025 |
| 16.3 | 3.94 | 0.0937 | ±0.0017 |
| 26.7 | 6.46 | 0.0659 | ±0.0008 |
| 30.6 | 7.41 | 0.0456 | ±0.0005 |
| 38.4 | 9.30 | 0.0454 | ±0.0009 |
| 55.4 | 13.39 | 0.0330 | ±0.0004 |
| 61.9 | 14.97 | 0.0278 | ±0.0003 |
| 76.2 | 18.44 | 0.0340 | ±0.0004 |
| 85.4 | 20.64 | 0.0213 | ±0.0004 |
| 128.4 | 31.04 | 0.0227 | ±0.0002 |

### Limits

As a test, six supercells were drawn from the harmonic phonons' own distribution of displacements, with zero-point motion. This is the rms force that the harmonic constants miss in them, as a share of the whole, at the first of 100, 300 and 600 K where it passes 40%. The test's supercell is smaller than the phonons', and has harmonic constants of its own. A large share need not shift an element's mean frequency much.

| T (K) | All atoms of S3 | O | S | Yb | Os |
| --- | --- | --- | --- | --- | --- |
| 600 | 36% | 40% | 28% | 67% | 30% |

The bars cover the sampling alone. Incoherent scattering, absorption, scattering by several phonons and the modes' widths are left out, as is which Q and E an instrument can reach. With the force constants interpolated between the supercell's own wave vectors, S3 has imaginary modes down to 0.78i THz, which are left out of any sum that meets them. At q = (1/2, 0, 1/2) in the conventional cell's reciprocal axes, interpolation gives 0.78i THz, and a supercell that holds that wave vector gives 0.78i THz. So the structure may distort when cold, and values that hang on the lowest modes are unsure. For Yb in S3 67% of the rms force isn't harmonic at 600 K, so that element's motion is rough from there. No separate long-range electric term is added to the phonons, so the splitting of longitudinal from transverse optical modes is missing at Γ and rough near it. The potential has no spins, and magnetic scattering is left out.

## Powder patterns and thermal motion of polymorph S3

DFT here is VASP in r²SCAN+rVV10.

The phonons here are calculated in the learned interatomic potential that was used for the structure search.

A powder pattern is how a laboratory would recognise the phase. The lines' places follow from the cell by Bragg's law, λ = 2d sin θ, and their strengths from the structure factor F = Σ f·exp(−2π² g·U·g)·exp(2πi g·r), summed over the atoms. Here g is the reciprocal vector of length 1/d, r an atom's place, U its tensor of mean square displacements, and f its scattering strength. For X-rays f starts at the atomic number and falls with sin θ/λ, and for neutrons it's a fixed length, which doesn't grow with the atomic number. Both come from standard tables for neutral, natural atoms. The wavelength is set to λ = 1.5406 Å (copper Kα₁) throughout.

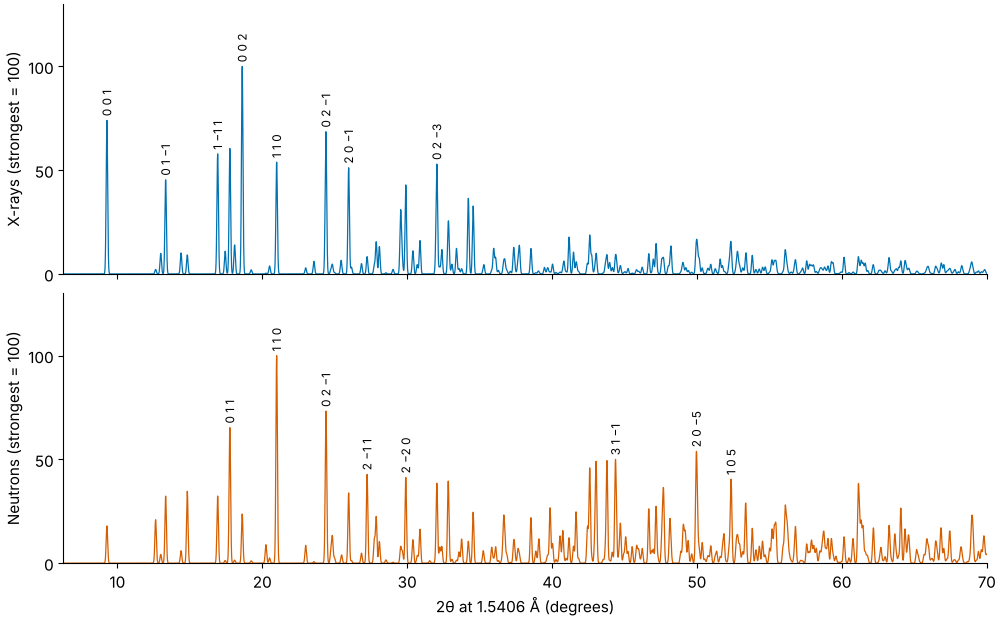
The calculated powder pattern of S3, for X-rays (top) and neutrons (bottom). Lines are given a full width of 0.12°, and some strong peaks are labelled, in the conventional cell of S3, by the reflection that adds the most at their top.

### Polymorph S3

DFT's static cell, in P1, has a = 7.265, b = 7.650 and c = 10.022 Å, with α = 104.1°, β = 96.5° and γ = 107.0°. No thermal expansion could be calculated for it, so that cell is used, and a warm sample's lines would shift.

#### Thermal motion

An atom of mass m has U = Σ E·e·e*/(m·ω²), averaged over the mesh's wave vectors and summed over the branches, where E is a mode's energy with its zero-point part and e the atom's part of its eigenvector. These come from the learned potential's harmonic phonons, on a mesh of 8×8×6. A finite mesh misses a little of the longest waves' motion. At 300 K the distinct sites have the following, in Å², with B = 8π²U for the mean.

| Element and Wyckoff letter | x | y | z | Least U | Middle | Greatest | Mean U | B |
| --- | --- | --- | --- | --- | --- | --- | --- | --- |
| O a | 0.2574 | 0.0729 | 0.0475 | 0.0055 | 0.0108 | 0.0352 | 0.0172 | 1.36 |
| O a | 0.2228 | 0.4070 | 0.6419 | 0.0083 | 0.0110 | 0.0196 | 0.0130 | 1.02 |
| O a | 0.5740 | 0.9147 | 0.3687 | 0.0087 | 0.0140 | 0.0936 | 0.0388 | 3.06 |
| O a | 0.2812 | 0.9633 | 0.5758 | 0.0085 | 0.0198 | 0.0338 | 0.0207 | 1.63 |
| O a | 0.9977 | 0.6018 | 0.2130 | 0.0070 | 0.0094 | 0.0264 | 0.0143 | 1.13 |
| O a | 0.8380 | 0.7700 | 0.7398 | 0.0079 | 0.0191 | 0.0259 | 0.0176 | 1.39 |
| O a | 0.7535 | 0.5826 | 0.3634 | 0.0105 | 0.0135 | 0.0189 | 0.0143 | 1.13 |
| O a | 0.0133 | 0.1089 | 0.6466 | 0.0065 | 0.0133 | 0.0180 | 0.0126 | 1.00 |
| O a | 0.6472 | 0.1004 | 0.2007 | 0.0068 | 0.0134 | 0.0232 | 0.0145 | 1.14 |
| O a | 0.0511 | 0.2637 | 0.0332 | 0.0064 | 0.0106 | 0.0170 | 0.0113 | 0.89 |
| O a | 0.9352 | 0.7259 | 0.9621 | 0.0064 | 0.0099 | 0.0242 | 0.0135 | 1.07 |
| O a | 0.3596 | 0.9034 | 0.7956 | 0.0067 | 0.0104 | 0.0237 | 0.0136 | 1.07 |
| O a | 0.3881 | 0.4165 | 0.1691 | 0.0090 | 0.0100 | 0.0121 | 0.0104 | 0.82 |
| O a | 0.7358 | 0.9203 | 0.9461 | 0.0054 | 0.0106 | 0.0231 | 0.0130 | 1.03 |
| O a | 0.7166 | 0.7032 | 0.1584 | 0.0071 | 0.0091 | 0.0159 | 0.0107 | 0.84 |
| O a | 0.6243 | 0.0596 | 0.6864 | 0.0090 | 0.0107 | 0.0315 | 0.0171 | 1.35 |
| O a | 0.4966 | 0.2036 | 0.3951 | 0.0118 | 0.0155 | 0.0484 | 0.0252 | 1.99 |
| O a | 0.2715 | 0.2867 | 0.8424 | 0.0074 | 0.0099 | 0.0136 | 0.0103 | 0.81 |
| O a | 0.8388 | 0.2159 | 0.4314 | 0.0086 | 0.0247 | 0.1349 | 0.0561 | 4.43 |
| O a | 0.5942 | 0.5754 | 0.8323 | 0.0078 | 0.0102 | 0.0124 | 0.0101 | 0.80 |
| O a | 0.9895 | 0.3954 | 0.7971 | 0.0075 | 0.0096 | 0.0202 | 0.0124 | 0.98 |
| O a | 0.9597 | 0.8818 | 0.3629 | 0.0071 | 0.0145 | 0.0186 | 0.0134 | 1.06 |
| O a | 0.1387 | 0.2074 | 0.2491 | 0.0069 | 0.0197 | 0.0365 | 0.0210 | 1.66 |
| O a | 0.4427 | 0.7314 | 0.5865 | 0.0093 | 0.0135 | 0.0215 | 0.0148 | 1.17 |
| S a | 0.7730 | 0.7462 | 0.8678 | 0.0052 | 0.0070 | 0.0130 | 0.0084 | 0.66 |
| S a | 0.4270 | 0.9171 | 0.6599 | 0.0062 | 0.0110 | 0.0137 | 0.0103 | 0.81 |
| S a | 0.8511 | 0.6847 | 0.2719 | 0.0050 | 0.0083 | 0.0126 | 0.0087 | 0.68 |
| S a | 0.1274 | 0.3046 | 0.7345 | 0.0051 | 0.0082 | 0.0093 | 0.0075 | 0.59 |
| S a | 0.6407 | 0.1094 | 0.3528 | 0.0060 | 0.0115 | 0.0459 | 0.0212 | 1.67 |
| S a | 0.2131 | 0.2420 | 0.1266 | 0.0049 | 0.0062 | 0.0128 | 0.0080 | 0.63 |
| S a | 0.3222 | 0.6990 | 0.0284 | 0.0047 | 0.0065 | 0.0111 | 0.0074 | 0.59 |
| S a | 0.6673 | 0.2988 | 0.9797 | 0.0046 | 0.0066 | 0.0096 | 0.0069 | 0.55 |
| Yb a | 0.7492 | 0.8487 | 0.5435 | 0.0059 | 0.0087 | 0.0355 | 0.0167 | 1.32 |
| Yb a | 0.2015 | 0.1597 | 0.4550 | 0.0056 | 0.0096 | 0.0302 | 0.0151 | 1.20 |
| Os a | 0.4935 | 0.4963 | 0.0006 | 0.0044 | 0.0058 | 0.0073 | 0.0058 | 0.46 |
| Os a | 0.4994 | 0.9991 | 0.0003 | 0.0041 | 0.0060 | 0.0073 | 0.0058 | 0.46 |
| Os a | 0.9919 | 0.4967 | 0.0037 | 0.0039 | 0.0066 | 0.0080 | 0.0062 | 0.49 |

| T (K) | Mean U of O | Mean U of S | Mean U of Yb | Mean U of Os |
| --- | --- | --- | --- | --- |
| 0 | 0.0037 | 0.0018 | 0.0012 | 0.0008 |
| 100 | 0.0071 | 0.0039 | 0.0055 | 0.0021 |
| 200 | 0.0121 | 0.0068 | 0.0107 | 0.0040 |
| 300 | 0.0173 | 0.0098 | 0.0159 | 0.0059 |
| 400 | 0.0227 | 0.0129 | 0.0212 | 0.0079 |
| 600 | 0.0336 | 0.0191 | 0.0317 | 0.0117 |
| 900 | 0.0500 | 0.0284 | 0.0476 | 0.0176 |

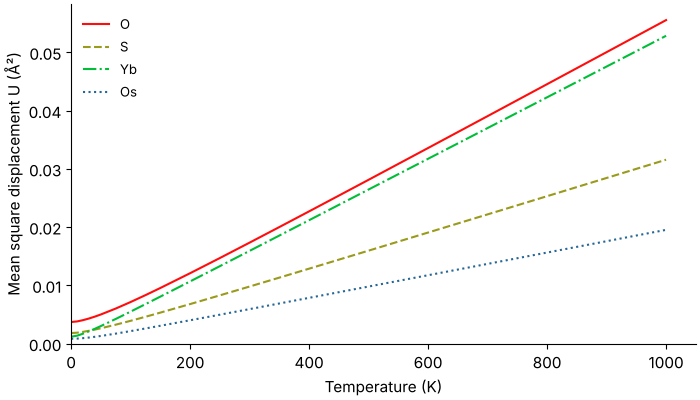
The harmonic mean square displacement along one direction in S3, averaged over directions and over each element's atoms. What remains at 0 K is zero-point motion.

#### The strongest X-ray line, worked through

For 0 0 2, d = 4.7630 Å, so 2θ = 18.61° and sin θ/λ = 0.1050 per Å. Each element's sum is over its atoms in the calculated cell of 37, and holds their phases and thermal factors.

| Element | f (electrons) | Sum, real part | Imaginary part |
| --- | --- | --- | --- |
| O | 7.18 | −3.420 | −0.377 |
| S | 14.02 | −0.850 | −0.032 |
| Yb | 65.60 | 1.687 | −0.018 |
| Os | 71.53 | 2.982 | 0.058 |

Adding f times each sum gives |F| = 287.5 electrons. The line's strength is |F|² times the number of equivalent reflections, 2, times the Lorentz and polarisation factor (1 + cos²2θ)/(sin²θ·cos θ) = 73.5. Neutrons have the same form without the factor 1 + cos²2θ.

#### Lines

From 2θ = 3.1° to 70°, 358 distinct reflections reach 1% of the strongest for X-rays or for neutrons. These are the 150 strongest. Reflections that overlap are listed apart.

| h k l | d (Å) | 2θ (°) | Equivalents | X-ray F (electrons) | X-ray strength (strongest = 100) | Neutron F (fm) | Neutron strength (strongest = 100) |
| --- | --- | --- | --- | --- | --- | --- | --- |
| 0 0 1 | 9.5259 | 9.28 | 2 | 121.9 | 74.0 | 13.4 | 17.9 |
| 0 1 0 | 6.9991 | 12.64 | 2 | 28.6 | 2.2 | 19.7 | 20.9 |
| 1 0 0 | 6.8087 | 12.99 | 2 | 62.7 | 9.9 | 9.1 | 4.2 |
| 0 1 −1 | 6.6366 | 13.33 | 2 | 137.6 | 45.4 | 25.8 | 32.3 |
| 1 0 −1 | 6.1486 | 14.39 | 2 | 70.2 | 10.1 | 12.0 | 6.0 |
| 1 −1 0 | 5.9711 | 14.82 | 2 | 68.9 | 9.2 | 29.6 | 34.6 |
| 1 −1 1 | 5.2358 | 16.92 | 2 | 198.2 | 57.9 | 32.6 | 32.3 |
| 1 0 1 | 5.0813 | 17.44 | 2 | 88.9 | 10.9 | 6.7 | 1.3 |
| 0 1 1 | 4.9899 | 17.76 | 2 | 213.0 | 60.4 | 48.6 | 65.3 |
| −1 1 1 | 4.8996 | 18.09 | 2 | 104.4 | 14.0 | 7.4 | 1.5 |
| 0 0 2 | 4.7630 | 18.61 | 2 | 287.5 | 100.0 | 30.7 | 23.7 |
| 1 1 −1 | 4.3822 | 20.25 | 2 | 18.8 | 0.4 | 20.4 | 8.9 |
| 1 1 0 | 4.2287 | 20.99 | 2 | 238.9 | 53.9 | 70.8 | 100.0 |
| 1 −1 2 | 3.8648 | 22.99 | 2 | 61.5 | 3.0 | 22.7 | 8.6 |
| 1 1 −2 | 3.7725 | 23.56 | 2 | 90.7 | 6.1 | 6.6 | 0.7 |
| 1 −2 1 | 3.6502 | 24.37 | 2 | 108.3 | 8.1 | 16.2 | 3.9 |
| 0 2 −1 | 3.6462 | 24.39 | 2 | 295.7 | 60.3 | 60.8 | 55.0 |
| 1 −2 0 | 3.6430 | 24.41 | 2 | 41.2 | 1.2 | 32.9 | 16.1 |
| 1 0 2 | 3.5822 | 24.84 | 2 | 81.6 | 4.4 | 29.4 | 12.4 |
| 2 0 −1 | 3.4295 | 25.96 | 2 | 290.7 | 51.2 | 50.6 | 33.8 |
| 2 −1 1 | 3.2722 | 27.23 | 2 | 117.5 | 7.6 | 46.9 | 26.5 |
| 0 1 −3 | 3.2720 | 27.23 | 2 | 38.2 | 0.8 | 36.7 | 16.3 |
| 1 −2 2 | 3.2142 | 27.73 | 2 | 88.9 | 4.2 | 31.0 | 11.2 |
| −1 2 1 | 3.1995 | 27.86 | 2 | 171.9 | 15.4 | 43.7 | 22.0 |
| 0 0 3 | 3.1753 | 28.08 | 2 | 160.2 | 13.2 | 30.2 | 10.4 |
| 2 0 1 | 3.0208 | 29.55 | 2 | 249.9 | 28.7 | 27.0 | 7.5 |
| 2 −2 0 | 2.9856 | 29.90 | 2 | 309.5 | 42.9 | 63.9 | 41.2 |
| −2 1 2 | 2.9386 | 30.39 | 2 | 160.6 | 11.2 | 33.9 | 11.3 |
| 1 −1 3 | 2.8933 | 30.88 | 2 | 196.3 | 16.1 | 41.3 | 16.3 |
| 1 2 −2 | 2.7952 | 31.99 | 2 | 156.4 | 9.5 | 19.9 | 3.5 |
| −2 2 1 | 2.7909 | 32.04 | 2 | 188.2 | 13.7 | 41.4 | 15.2 |
| 0 2 −3 | 2.7901 | 32.05 | 2 | 297.4 | 34.1 | 49.3 | 21.5 |
| 2 −1 2 | 2.7735 | 32.25 | 2 | 69.3 | 1.8 | 27.7 | 6.7 |
| 1 2 0 | 2.7618 | 32.39 | 2 | 176.0 | 11.7 | 30.1 | 7.9 |
| 2 1 0 | 2.7260 | 32.83 | 2 | 228.5 | 19.1 | 65.9 | 36.9 |
| −1 1 3 | 2.7217 | 32.88 | 2 | 162.4 | 9.6 | 23.0 | 4.5 |
| 1 0 3 | 2.6806 | 33.40 | 2 | 186.7 | 12.3 | 13.2 | 1.4 |
| −1 2 2 | 2.6531 | 33.76 | 2 | 85.8 | 2.5 | 37.9 | 11.6 |
| 0 1 3 | 2.6191 | 34.21 | 2 | 184.5 | 11.4 | 24.4 | 4.7 |
| 2 −2 2 | 2.6179 | 34.22 | 2 | 275.2 | 25.4 | 27.6 | 6.0 |
| 2 0 −3 | 2.5939 | 34.55 | 2 | 315.9 | 32.7 | 56.4 | 24.6 |
| 1 2 −3 | 2.5040 | 35.83 | 2 | 71.8 | 1.6 | 32.5 | 7.6 |
| 0 2 2 | 2.4949 | 35.97 | 2 | 200.3 | 12.1 | 16.6 | 2.0 |
| 0 1 −4 | 2.4859 | 36.10 | 2 | 160.3 | 7.7 | 33.2 | 7.8 |
| 2 1 1 | 2.4500 | 36.65 | 2 | 25.2 | 0.2 | 35.1 | 8.5 |
| −2 2 2 | 2.4498 | 36.65 | 2 | 128.1 | 4.7 | 40.1 | 11.1 |
| −2 1 3 | 2.4445 | 36.74 | 2 | 94.9 | 2.6 | 35.8 | 8.8 |
| 3 −1 0 | 2.4060 | 37.34 | 2 | 169.9 | 8.0 | 30.8 | 6.4 |
| 0 3 −2 | 2.3875 | 37.64 | 2 | 143.6 | 5.6 | 31.3 | 6.4 |
| 0 0 4 | 2.3815 | 37.74 | 2 | 218.3 | 12.9 | 23.8 | 3.7 |
| 2 −3 1 | 2.3345 | 38.53 | 2 | 174.8 | 7.9 | 55.1 | 19.2 |
| 2 −1 3 | 2.3023 | 39.09 | 2 | 49.8 | 0.6 | 41.3 | 10.5 |
| 2 −2 3 | 2.2597 | 39.86 | 2 | 62.6 | 0.9 | 66.8 | 26.6 |
| −3 1 2 | 2.2505 | 40.03 | 2 | 141.5 | 4.7 | 39.8 | 9.4 |
| −3 2 1 | 2.2237 | 40.53 | 2 | 48.8 | 0.5 | 38.9 | 8.8 |
| 3 −2 1 | 2.2132 | 40.74 | 2 | 80.4 | 1.5 | 49.2 | 13.8 |
| 2 2 −2 | 2.1911 | 41.17 | 2 | 236.7 | 12.5 | 46.0 | 11.9 |
| −2 3 1 | 2.1754 | 41.48 | 2 | 219.0 | 10.5 | 38.3 | 8.1 |
| 1 2 −4 | 2.1666 | 41.65 | 2 | 140.8 | 4.3 | 66.6 | 24.4 |
| 2 1 2 | 2.1288 | 42.43 | 2 | 141.1 | 4.1 | 38.4 | 7.9 |
| 0 3 1 | 2.1275 | 42.45 | 2 | 67.7 | 1.0 | 43.5 | 10.1 |
| 2 0 3 | 2.1209 | 42.59 | 2 | 225.1 | 10.5 | 55.1 | 16.1 |
| 1 2 2 | 2.1206 | 42.60 | 2 | 191.4 | 7.6 | 74.6 | 29.4 |
| 2 2 0 | 2.1144 | 42.73 | 2 | 197.8 | 8.0 | 12.3 | 0.8 |
| 1 3 −1 | 2.1045 | 42.94 | 2 | 102.7 | 2.1 | 41.0 | 8.7 |
| 1 3 −2 | 2.1010 | 43.02 | 2 | 105.9 | 2.3 | 58.0 | 17.5 |
| 2 1 −4 | 2.0995 | 43.05 | 2 | 88.8 | 1.6 | 75.9 | 29.9 |
| −2 2 3 | 2.0993 | 43.05 | 2 | 175.8 | 6.2 | 21.0 | 2.3 |
| −3 2 2 | 2.0658 | 43.79 | 2 | 210.0 | 8.6 | 97.7 | 48.1 |
| 3 1 −1 | 2.0402 | 44.36 | 2 | 185.8 | 6.5 | 93.7 | 43.3 |
| −2 1 4 | 2.0372 | 44.43 | 2 | 168.2 | 5.3 | 54.8 | 14.8 |
| 2 −3 3 | 2.0251 | 44.71 | 2 | 146.4 | 4.0 | 61.7 | 18.5 |
| −1 3 2 | 2.0094 | 45.08 | 2 | 35.8 | 0.2 | 49.7 | 11.8 |
| 0 1 −5 | 1.9910 | 45.52 | 2 | 21.0 | 0.1 | 38.4 | 7.0 |
| 1 −3 4 | 1.9626 | 46.22 | 2 | 137.5 | 3.2 | 39.1 | 7.0 |
| 2 2 1 | 1.9446 | 46.67 | 2 | 241.5 | 9.8 | 76.2 | 26.2 |
| 2 −2 4 | 1.9324 | 46.98 | 2 | 207.4 | 7.1 | 38.1 | 6.5 |
| 0 2 −5 | 1.9250 | 47.18 | 2 | 296.5 | 14.4 | 76.5 | 25.9 |
| 3 1 −3 | 1.9100 | 47.57 | 2 | 201.7 | 6.5 | 47.7 | 9.9 |
| 1 −4 1 | 1.9080 | 47.62 | 2 | 12.6 | 0.0 | 36.9 | 5.9 |
| 3 0 2 | 1.9067 | 47.66 | 2 | 122.4 | 2.4 | 44.6 | 8.7 |
| 0 0 5 | 1.9052 | 47.70 | 2 | 186.2 | 5.5 | 77.6 | 26.2 |
| 0 3 2 | 1.8892 | 48.13 | 2 | 140.6 | 3.1 | 67.7 | 19.6 |
| 2 2 −4 | 1.8863 | 48.21 | 2 | 278.6 | 12.1 | 34.9 | 5.2 |
| 1 3 1 | 1.8555 | 49.06 | 2 | 52.0 | 0.4 | 58.5 | 14.2 |
| 1 1 4 | 1.8515 | 49.17 | 2 | 43.2 | 0.3 | 53.8 | 12.0 |
| 1 3 −4 | 1.8439 | 49.39 | 2 | 21.9 | 0.1 | 44.2 | 8.0 |
| 2 −4 2 | 1.8251 | 49.93 | 2 | 174.6 | 4.4 | 66.8 | 18.0 |
| 2 0 −5 | 1.8245 | 49.95 | 2 | 206.6 | 6.2 | 71.3 | 20.4 |
| 0 4 −2 | 1.8231 | 49.99 | 2 | 162.6 | 3.8 | 50.7 | 10.3 |
| 3 −1 3 | 1.8227 | 50.00 | 2 | 53.4 | 0.4 | 44.7 | 8.0 |
| 2 −4 0 | 1.8215 | 50.04 | 2 | 238.8 | 8.2 | 54.3 | 11.8 |
| 0 4 −1 | 1.8175 | 50.15 | 2 | 224.5 | 7.2 | 41.3 | 6.8 |
| 2 1 −5 | 1.8106 | 50.36 | 2 | 104.4 | 1.5 | 43.2 | 7.4 |
| −4 2 1 | 1.7700 | 51.60 | 2 | 230.9 | 7.1 | 28.8 | 3.2 |
| 0 4 −3 | 1.7649 | 51.76 | 2 | 164.4 | 3.6 | 40.7 | 6.3 |
| −4 1 2 | 1.7617 | 51.86 | 2 | 14.6 | 0.0 | 58.2 | 12.8 |
| 1 0 5 | 1.7467 | 52.34 | 2 | 187.4 | 4.5 | 69.6 | 18.0 |
| 0 2 4 | 1.7466 | 52.34 | 2 | 209.6 | 5.7 | 45.8 | 7.8 |
| 3 −3 3 | 1.7453 | 52.38 | 2 | 164.3 | 3.5 | 67.7 | 17.0 |
| −1 4 1 | 1.7349 | 52.72 | 2 | 46.0 | 0.3 | 43.8 | 7.1 |
| 2 −4 3 | 1.7338 | 52.76 | 2 | 218.5 | 6.1 | 28.4 | 3.0 |
| 4 −2 1 | 1.7319 | 52.82 | 2 | 231.5 | 6.8 | 52.0 | 9.9 |
| 0 1 5 | 1.7161 | 53.34 | 2 | 141.6 | 2.5 | 72.0 | 18.7 |
| 4 0 −2 | 1.7147 | 53.39 | 2 | 259.5 | 8.3 | 59.5 | 12.8 |
| 4 0 0 | 1.7022 | 53.81 | 2 | 236.6 | 6.8 | 63.6 | 14.4 |
| 3 2 −3 | 1.6880 | 54.30 | 2 | 127.6 | 1.9 | 47.9 | 8.0 |
| 3 −4 0 | 1.6819 | 54.52 | 2 | 63.3 | 0.5 | 46.2 | 7.5 |
| 3 2 0 | 1.6680 | 55.01 | 2 | 83.5 | 0.8 | 45.3 | 7.1 |
| 4 −3 0 | 1.6630 | 55.19 | 2 | 137.5 | 2.2 | 43.1 | 6.3 |
| 0 4 −4 | 1.6591 | 55.33 | 2 | 196.8 | 4.4 | 60.0 | 12.3 |
| −3 2 4 | 1.6560 | 55.44 | 2 | 163.9 | 3.1 | 46.2 | 7.3 |
| 0 1 −6 | 1.6557 | 55.45 | 2 | 146.6 | 2.4 | 42.1 | 6.0 |
| 4 0 −3 | 1.6426 | 55.93 | 2 | 83.0 | 0.8 | 42.3 | 6.0 |
| 0 4 1 | 1.6383 | 56.09 | 2 | 290.1 | 9.3 | 76.2 | 19.3 |
| 0 2 −6 | 1.6360 | 56.18 | 2 | 117.0 | 1.5 | 51.4 | 8.8 |
| −4 3 1 | 1.6346 | 56.23 | 2 | 85.9 | 0.8 | 48.9 | 7.9 |
| −3 3 3 | 1.6332 | 56.28 | 2 | 68.0 | 0.5 | 43.4 | 6.2 |
| −3 4 1 | 1.6200 | 56.78 | 2 | 140.6 | 2.1 | 45.1 | 6.7 |
| 1 0 −6 | 1.6191 | 56.82 | 2 | 184.9 | 3.7 | 52.7 | 9.1 |
| −2 4 2 | 1.5997 | 57.57 | 2 | 245.6 | 6.3 | 53.3 | 9.1 |
| 2 1 4 | 1.5913 | 57.90 | 2 | 180.9 | 3.4 | 56.7 | 10.2 |
| 0 0 6 | 1.5877 | 58.05 | 2 | 172.7 | 3.1 | 47.3 | 7.1 |
| 4 1 −1 | 1.5831 | 58.23 | 2 | 102.6 | 1.1 | 44.5 | 6.2 |
| 1 −2 6 | 1.5730 | 58.64 | 2 | 125.1 | 1.6 | 46.3 | 6.7 |
| 2 1 −6 | 1.5709 | 58.73 | 2 | 65.3 | 0.4 | 53.0 | 8.7 |
| −1 2 5 | 1.5666 | 58.90 | 2 | 109.3 | 1.2 | 44.1 | 6.0 |
| 2 0 −6 | 1.5630 | 59.05 | 2 | 149.2 | 2.2 | 44.1 | 6.0 |
| 2 2 3 | 1.5578 | 59.27 | 2 | 238.2 | 5.5 | 61.6 | 11.6 |
| 1 −5 2 | 1.5227 | 60.78 | 2 | 96.9 | 0.9 | 55.8 | 9.2 |
| 4 −2 3 | 1.5149 | 61.13 | 2 | 285.9 | 7.4 | 105.2 | 32.3 |
| 2 3 −5 | 1.5131 | 61.21 | 2 | 162.1 | 2.4 | 56.1 | 9.2 |
| 2 −5 1 | 1.5129 | 61.22 | 2 | 36.5 | 0.1 | 48.5 | 6.8 |
| 4 0 2 | 1.5104 | 61.33 | 2 | 228.3 | 4.7 | 73.9 | 15.9 |
| 1 −3 6 | 1.5077 | 61.45 | 2 | 188.5 | 3.2 | 70.5 | 14.4 |
| 4 −4 1 | 1.4917 | 62.18 | 2 | 182.8 | 2.9 | 70.2 | 14.0 |
| −4 2 4 | 1.4693 | 63.24 | 2 | 214.3 | 3.9 | 60.0 | 10.0 |
| 2 −4 5 | 1.4685 | 63.28 | 2 | 224.6 | 4.3 | 52.9 | 7.8 |
| −2 4 3 | 1.4610 | 63.64 | 2 | 131.0 | 1.4 | 55.3 | 8.4 |
| 2 4 −2 | 1.4523 | 64.06 | 2 | 236.7 | 4.6 | 85.9 | 20.1 |
| 2 −2 6 | 1.4466 | 64.35 | 2 | 227.0 | 4.2 | 62.8 | 10.7 |
| 3 0 −6 | 1.4428 | 64.54 | 2 | 90.8 | 0.7 | 48.2 | 6.3 |
| 3 −5 1 | 1.4416 | 64.60 | 2 | 148.4 | 1.8 | 48.1 | 6.2 |
| 4 0 −5 | 1.4173 | 65.85 | 2 | 130.8 | 1.3 | 52.6 | 7.2 |
| −4 1 5 | 1.4056 | 66.46 | 2 | 167.1 | 2.1 | 55.4 | 7.9 |
| 0 4 −6 | 1.3950 | 67.03 | 2 | 209.7 | 3.3 | 49.7 | 6.3 |
| 2 3 −6 | 1.3873 | 67.45 | 2 | 65.6 | 0.3 | 49.7 | 6.3 |
| −2 2 6 | 1.3608 | 68.95 | 2 | 131.4 | 1.2 | 63.6 | 9.9 |
| 3 1 4 | 1.3592 | 69.04 | 2 | 129.6 | 1.2 | 59.6 | 8.7 |
| 1 5 −3 | 1.3467 | 69.78 | 2 | 112.6 | 0.9 | 61.2 | 9.1 |

### Limits

As a test, six supercells were drawn from the harmonic phonons' own distribution of displacements, with zero-point motion. This is the rms force that the harmonic constants miss in them, as a share of the whole, at the first of 100, 300 and 600 K where it passes 40%. The test's supercell is smaller than the phonons', and has harmonic constants of its own. A large share need not shift an element's mean frequency much.

| T (K) | All atoms of S3 | O | S | Yb | Os |
| --- | --- | --- | --- | --- | --- |
| 600 | 36% | 40% | 28% | 67% | 30% |

Texture, absorption, anomalous scattering and diffuse scattering are left out. No thermal expansion could be calculated for S3, so its cell is the static one, and a warm sample's lines would shift. The neutron pattern is the nuclei's alone, with no magnetic lines. With the force constants interpolated between the supercell's own wave vectors, S3 has imaginary modes down to 0.78i THz, which are left out of any sum that meets them. At q = (1/2, 0, 1/2) in the conventional cell's reciprocal axes, interpolation gives 0.78i THz, and a supercell that holds that wave vector gives 0.78i THz. So the structure may distort when cold, and values that hang on the lowest modes are unsure. For Yb in S3 67% of the rms force isn't harmonic at 600 K, so that element's motion is rough from there. No separate long-range electric term is added to the phonons, so the splitting of longitudinal from transverse optical modes is missing at Γ and rough near it.

DFT did not finish relaxing S3, so its peaks' angles, and their shifts in the learned potential's cell, are for a cell that isn't at DFT's minimum.

## Local structure and the atoms' vibrations of polymorph S3

The phonons here are calculated in the learned interatomic potential that was used for the structure search.

Total scattering and X-ray absorption fine structure see distances between atoms, blurred by vibration. Neighbours tend to move together, so the blur is less than their separate motions would give. For two atoms joined by the unit vector d, the mean square relative displacement is σ² = d·U₁·d + d·U₂·d − 2⟨(d·u₁)(d·u₂)⟩, where U is an atom's own mean square displacement and the last term is summed over all the phonons with their phases.

### Polymorph S3

The phonons are the learned potential's, from a supercell of 2997 atoms and a mesh of 8×8×6 wave vectors. Distances are those of its static structure, with no thermal expansion.

#### Near contacts

Each row is a set of contacts that symmetry makes equal, in the first shell of its two elements. Two elements are listed if their shortest distance is within 1.25 times the larger of their nearest-neighbour distances. A shell ends at the widest gap in their distances that begins within 1.35 times the shortest. σ² is in Å². The last column is the share of the two atoms' separate motion at 300 K that their moving together removes.

| Pair | Length (Å) | In the primitive cell | σ² at 20 K | σ² at 100 K | σ² at 200 K | σ² at 300 K | σ² at 450 K | σ² at 600 K | Correlation |
| --- | --- | --- | --- | --- | --- | --- | --- | --- | --- |
| S–O | 1.447 | 1 | 0.0013 | 0.0014 | 0.0014 | 0.0014 | 0.0016 | 0.0017 | 98% |
| S–O | 1.459 | 1 | 0.0014 | 0.0014 | 0.0014 | 0.0014 | 0.0015 | 0.0016 | 94% |
| S–O | 1.459 | 1 | 0.0014 | 0.0014 | 0.0014 | 0.0014 | 0.0015 | 0.0016 | 93% |
| S–O | 1.459 | 1 | 0.0014 | 0.0014 | 0.0014 | 0.0014 | 0.0015 | 0.0016 | 91% |
| S–O | 1.462 | 1 | 0.0014 | 0.0014 | 0.0014 | 0.0014 | 0.0015 | 0.0016 | 94% |
| S–O | 1.463 | 1 | 0.0014 | 0.0014 | 0.0014 | 0.0015 | 0.0015 | 0.0017 | 90% |
| S–O | 1.464 | 1 | 0.0014 | 0.0014 | 0.0014 | 0.0015 | 0.0016 | 0.0017 | 92% |
| S–O | 1.465 | 1 | 0.0014 | 0.0014 | 0.0014 | 0.0015 | 0.0015 | 0.0017 | 92% |
| S–O | 1.465 | 1 | 0.0014 | 0.0014 | 0.0014 | 0.0015 | 0.0015 | 0.0017 | 91% |
| S–O | 1.468 | 1 | 0.0014 | 0.0014 | 0.0014 | 0.0015 | 0.0016 | 0.0017 | 91% |
| S–O | 1.470 | 1 | 0.0014 | 0.0014 | 0.0014 | 0.0014 | 0.0015 | 0.0017 | 91% |
| S–O | 1.470 | 1 | 0.0015 | 0.0015 | 0.0015 | 0.0015 | 0.0016 | 0.0017 | 90% |
| S–O | 1.472 | 1 | 0.0014 | 0.0014 | 0.0014 | 0.0015 | 0.0016 | 0.0017 | 94% |
| S–O | 1.476 | 1 | 0.0015 | 0.0015 | 0.0015 | 0.0015 | 0.0016 | 0.0017 | 93% |
| S–O | 1.477 | 1 | 0.0014 | 0.0014 | 0.0015 | 0.0015 | 0.0016 | 0.0017 | 93% |
| S–O | 1.479 | 1 | 0.0015 | 0.0015 | 0.0015 | 0.0015 | 0.0016 | 0.0017 | 97% |
| S–O | 1.479 | 1 | 0.0015 | 0.0015 | 0.0015 | 0.0015 | 0.0016 | 0.0017 | 91% |
| S–O | 1.480 | 1 | 0.0015 | 0.0015 | 0.0015 | 0.0016 | 0.0017 | 0.0018 | 90% |
| S–O | 1.481 | 1 | 0.0015 | 0.0015 | 0.0015 | 0.0015 | 0.0016 | 0.0018 | 88% |
| S–O | 1.483 | 1 | 0.0015 | 0.0015 | 0.0015 | 0.0015 | 0.0016 | 0.0018 | 94% |
| S–O | 1.485 | 1 | 0.0015 | 0.0015 | 0.0016 | 0.0016 | 0.0017 | 0.0019 | 88% |
| S–O | 1.487 | 1 | 0.0015 | 0.0015 | 0.0015 | 0.0016 | 0.0017 | 0.0019 | 88% |
| S–O | 1.489 | 1 | 0.0015 | 0.0015 | 0.0016 | 0.0016 | 0.0018 | 0.0020 | 88% |
| S–O | 1.498 | 1 | 0.0015 | 0.0015 | 0.0015 | 0.0016 | 0.0017 | 0.0019 | 90% |
| Yb–O | 2.142 | 1 | 0.0021 | 0.0022 | 0.0027 | 0.0033 | 0.0043 | 0.0055 | 84% |
| Yb–O | 2.175 | 1 | 0.0025 | 0.0028 | 0.0036 | 0.0046 | 0.0063 | 0.0081 | 89% |
| Yb–O | 2.188 | 1 | 0.0021 | 0.0024 | 0.0032 | 0.0041 | 0.0055 | 0.0070 | 81% |
| Yb–O | 2.202 | 1 | 0.0027 | 0.0028 | 0.0033 | 0.0041 | 0.0055 | 0.0070 | 79% |
| Yb–O | 2.210 | 1 | 0.0025 | 0.0030 | 0.0040 | 0.0053 | 0.0073 | 0.0094 | 88% |
| Yb–O | 2.217 | 1 | 0.0022 | 0.0025 | 0.0033 | 0.0042 | 0.0058 | 0.0074 | 74% |
| Yb–O | 2.229 | 1 | 0.0026 | 0.0033 | 0.0047 | 0.0063 | 0.0088 | 0.0115 | 78% |
| Yb–O | 2.257 | 1 | 0.0031 | 0.0034 | 0.0043 | 0.0055 | 0.0076 | 0.0098 | 71% |
| Yb–O | 2.264 | 1 | 0.0032 | 0.0036 | 0.0047 | 0.0061 | 0.0086 | 0.0111 | 90% |
| Yb–O | 2.281 | 1 | 0.0033 | 0.0036 | 0.0046 | 0.0059 | 0.0082 | 0.0105 | 79% |
| Yb–O | 2.327 | 1 | 0.0036 | 0.0042 | 0.0058 | 0.0077 | 0.0109 | 0.0142 | 67% |
| Yb–O | 2.453 | 1 | 0.0046 | 0.0057 | 0.0085 | 0.0117 | 0.0168 | 0.0221 | 46% |
| Yb–O | 2.491 | 1 | 0.0049 | 0.0064 | 0.0099 | 0.0138 | 0.0201 | 0.0264 | 38% |
| Os–O | 2.034 | 1 | 0.0019 | 0.0020 | 0.0024 | 0.0029 | 0.0037 | 0.0047 | 80% |
| Os–O | 2.056 | 1 | 0.0021 | 0.0022 | 0.0025 | 0.0030 | 0.0039 | 0.0049 | 79% |
| Os–O | 2.059 | 1 | 0.0020 | 0.0021 | 0.0024 | 0.0029 | 0.0038 | 0.0048 | 73% |
| Os–O | 2.059 | 1 | 0.0021 | 0.0021 | 0.0023 | 0.0027 | 0.0035 | 0.0043 | 82% |
| Os–O | 2.065 | 1 | 0.0021 | 0.0022 | 0.0025 | 0.0030 | 0.0039 | 0.0049 | 79% |
| Os–O | 2.066 | 1 | 0.0021 | 0.0022 | 0.0026 | 0.0031 | 0.0041 | 0.0052 | 72% |
| Os–O | 2.071 | 1 | 0.0022 | 0.0022 | 0.0024 | 0.0029 | 0.0037 | 0.0046 | 82% |
| Os–O | 2.080 | 1 | 0.0020 | 0.0021 | 0.0025 | 0.0029 | 0.0038 | 0.0048 | 78% |
| Os–O | 2.084 | 1 | 0.0021 | 0.0022 | 0.0025 | 0.0030 | 0.0039 | 0.0050 | 78% |
| Os–O | 2.094 | 1 | 0.0021 | 0.0022 | 0.0026 | 0.0031 | 0.0040 | 0.0051 | 75% |
| Os–O | 2.100 | 1 | 0.0023 | 0.0023 | 0.0027 | 0.0033 | 0.0043 | 0.0055 | 77% |
| Os–O | 2.106 | 1 | 0.0022 | 0.0023 | 0.0027 | 0.0033 | 0.0044 | 0.0055 | 75% |
| Os–S | 2.241 | 1 | 0.0016 | 0.0017 | 0.0020 | 0.0024 | 0.0033 | 0.0042 | 73% |
| Os–S | 2.260 | 1 | 0.0017 | 0.0017 | 0.0021 | 0.0026 | 0.0035 | 0.0045 | 71% |
| Os–S | 2.320 | 1 | 0.0021 | 0.0024 | 0.0033 | 0.0045 | 0.0063 | 0.0082 | 67% |
| Os–S | 2.347 | 1 | 0.0022 | 0.0026 | 0.0036 | 0.0048 | 0.0069 | 0.0090 | 64% |
| Os–S | 2.383 | 1 | 0.0021 | 0.0025 | 0.0034 | 0.0046 | 0.0065 | 0.0084 | 64% |
| Os–S | 2.385 | 1 | 0.0022 | 0.0025 | 0.0035 | 0.0048 | 0.0068 | 0.0088 | 62% |

Where a shell is narrow, a measurement sees its thermal σ² and the static variance of its lengths added together. By kind, and split at any gap of over 0.2 Å, these are:

| Pair | Contacts in the primitive cell | Mean length (Å) | Static variance (Å²) | Thermal σ² at 20 K (Å²) | At 300 K | Range of lengths (Å) | Range of σ² at 300 K |
| --- | --- | --- | --- | --- | --- | --- | --- |
| S–O | 24 | 1.472 | 0.0001 | 0.0014 | 0.0015 | 1.447 to 1.498 | 0.0014 to 0.0016 |
| Yb–O | 13 | 2.264 | 0.0100 | 0.0030 | 0.0064 | 2.142 to 2.491 | 0.0033 to 0.0138 |
| Os–O | 12 | 2.073 | 0.0004 | 0.0021 | 0.0030 | 2.034 to 2.106 | 0.0027 to 0.0033 |
| Os–S | 6 | 2.323 | 0.0031 | 0.0020 | 0.0039 | 2.241 to 2.385 | 0.0024 to 0.0048 |

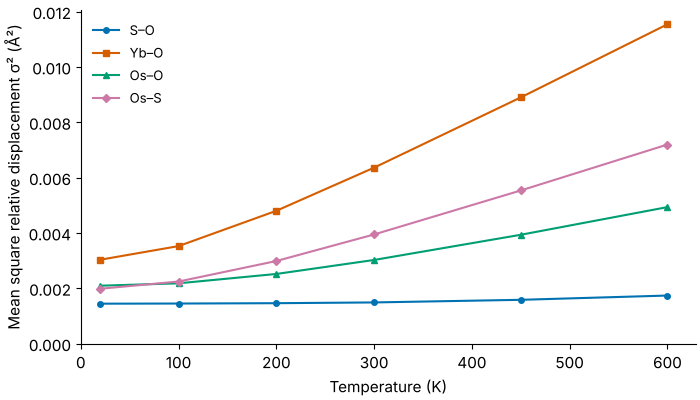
The mean σ² of each kind of near contact in S3. A stiff bond has a small value that rises slowly.

#### Pair distribution

Every pair within 13.5 Å adds a Gaussian of variance σ² at its distance. With ρᵢⱼ(r) the pairs of two elements per Å and per atom, each counted from both of its atoms, ρ the atoms per Å³ and w an element's weight, G(r) = Σ wᵢ·wⱼ·ρᵢⱼ(r)/(⟨w⟩²·r) − 4πr·ρ. Here ρ = 1/13.620. For X-rays w is taken as the atomic number, and for neutrons it is the natural element's scattering length in pymatgen's table. At 300 K, in 1/Å²:

| r (Å) | X-rays | neutrons |
| --- | --- | --- |
| 1.20 | −1.11 | −1.11 |
| 1.30 | −1.20 | −1.20 |
| 1.40 | −0.62 | −0.43 |
| 1.50 | 1.10 | 1.78 |
| 1.60 | −1.45 | −1.45 |
| 1.70 | −1.57 | −1.57 |
| 1.80 | −1.66 | −1.66 |
| 1.90 | −1.70 | −1.70 |
| 2.00 | 0.01 | 0.04 |
| 2.10 | 2.17 | 2.39 |
| 2.20 | 1.36 | 1.20 |
| 2.30 | 1.60 | 1.61 |
| 2.40 | 0.66 | 3.35 |
| 2.50 | −1.39 | −0.01 |
| 2.60 | −2.09 | −1.56 |
| 2.70 | −2.15 | −1.31 |
| 2.80 | −1.61 | −0.79 |
| 2.90 | −1.07 | −0.41 |
| 3.00 | −0.50 | −0.21 |
| 3.10 | −0.98 | −0.48 |
| 3.20 | 0.30 | −0.34 |
| 3.30 | 0.81 | −0.37 |
| 3.40 | −0.38 | −0.71 |
| 3.50 | −0.13 | −0.52 |
| 3.60 | 2.45 | 0.25 |
| 3.70 | 1.90 | 0.30 |
| 3.80 | 1.41 | −0.11 |
| 3.90 | 0.50 | −0.46 |
| 4.00 | −1.18 | −0.43 |
| 4.10 | −1.09 | 0.09 |
| 4.20 | −0.75 | 0.35 |
| 4.30 | 0.13 | 0.64 |
| 4.40 | 0.92 | 0.82 |
| 4.50 | −0.26 | 0.28 |
| 4.60 | −1.75 | −0.36 |
| 4.70 | −1.90 | −0.35 |
| 4.80 | −1.52 | 0.00 |
| 4.90 | −0.75 | 0.41 |
| 5.00 | 0.14 | 0.55 |
| 5.10 | −0.03 | 0.23 |
| 5.20 | −0.08 | 0.00 |
| 5.30 | 0.24 | −0.14 |
| 5.40 | −0.21 | −0.55 |
| 5.50 | −0.48 | −0.78 |
| 5.60 | −0.72 | −0.76 |
| 5.70 | −1.14 | −0.65 |
| 5.80 | −0.65 | −0.28 |
| 5.90 | 0.99 | 0.26 |
| 6.00 | 4.01 | 0.83 |
| 6.10 | 3.37 | 0.51 |
| 6.20 | 0.64 | −0.11 |
| 6.30 | −0.50 | −0.27 |
| 6.40 | −0.29 | 0.05 |
| 6.50 | 0.51 | 0.57 |
| 6.60 | 0.58 | 0.46 |
| 6.70 | 0.40 | 0.28 |
| 6.80 | 0.24 | 0.41 |
| 6.90 | 0.01 | 0.36 |
| 7.00 | 0.12 | 0.10 |
| 7.10 | 0.44 | −0.02 |
| 7.20 | 0.63 | 0.04 |
| 7.30 | 0.03 | −0.14 |
| 7.40 | −1.22 | −0.54 |
| 7.50 | −1.46 | −0.52 |
| 7.60 | −0.76 | −0.14 |
| 7.70 | 0.46 | 0.22 |
| 7.80 | −0.02 | 0.02 |
| 7.90 | −0.43 | −0.05 |
| 8.00 | −0.19 | 0.22 |

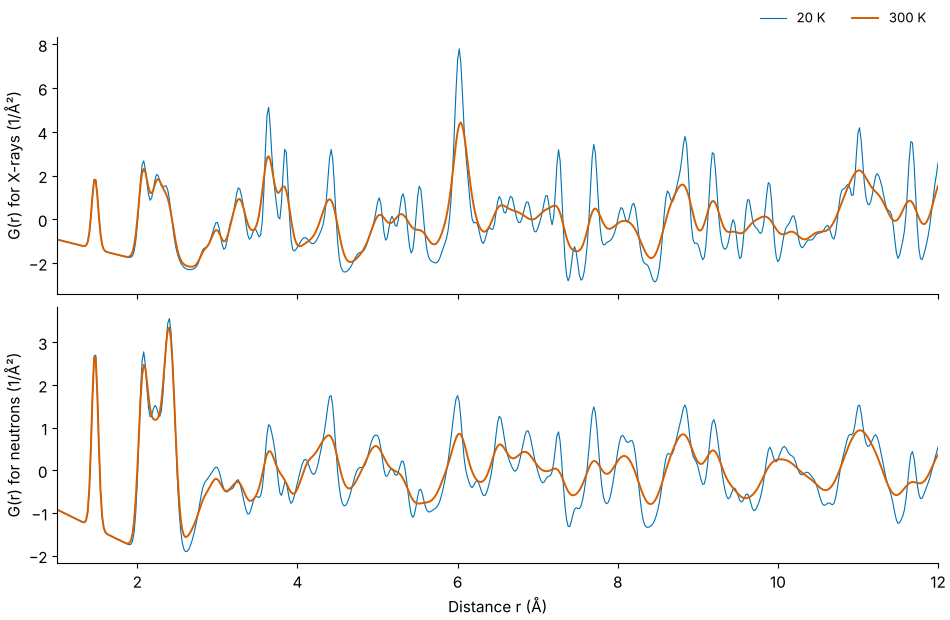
The reduced pair distribution function of S3 at 20 and 300 K, weighted for X-rays and for neutrons. The peaks' widths come from harmonic vibration alone, with no instrument's blur.

#### Kinetic energies and isotopes

An atom's kinetic energy K is half of its share of every mode's energy, and its mean force constant is its mass times its mean square angular frequency. K exceeds the classical 3kT/2 by an amount that, when hot, goes as the force constant over the mass, so among one element's sites the stiffest draws the heavy isotopes most. Modes too soft to count elsewhere are given their classical energy here. For a nominal isotope one unit heavier than the element's mean mass m, whether or not it has one, ln β = (K/kT − 3/2)/(m + 1), to first order in the mass. For the first site below at 300 K that is (61.582/25.852 − 1.5)/(16.00 + 1) = 51.89×10⁻³. Between two phases at equilibrium the difference of their 1000 ln β is the vibrational part of the fractionation, per thousand. In the heaviest elements the nucleus's size matters more.

| Element | Atoms | Nearest neighbour (Å) | K at 20 K (meV) | K at 300 K | K at 600 K | Force constant (N/m) | 1000 ln β at 300 K | At 600 K |
| --- | --- | --- | --- | --- | --- | --- | --- | --- |
| O | 1 | 1.480 | 48.541 | 61.582 | 90.986 | 367 | 51.89 | 15.28 |
| O | 1 | 1.470 | 50.889 | 63.169 | 92.028 | 397 | 55.50 | 16.47 |
| O | 1 | 1.479 | 49.587 | 62.317 | 91.448 | 380 | 53.56 | 15.81 |
| O | 1 | 1.459 | 48.867 | 62.712 | 92.036 | 402 | 54.46 | 16.48 |
| O | 1 | 1.470 | 49.739 | 62.393 | 91.507 | 382 | 53.74 | 15.87 |
| O | 1 | 1.459 | 49.233 | 62.490 | 91.830 | 396 | 53.96 | 16.24 |
| O | 1 | 1.462 | 49.313 | 62.414 | 91.691 | 390 | 53.78 | 16.08 |
| O | 1 | 1.481 | 50.444 | 62.735 | 91.804 | 392 | 54.51 | 16.21 |
| O | 1 | 1.489 | 48.360 | 61.484 | 90.955 | 366 | 51.67 | 15.25 |
| O | 1 | 1.463 | 51.791 | 63.444 | 92.199 | 402 | 56.13 | 16.66 |
| O | 1 | 1.464 | 50.881 | 62.919 | 91.887 | 394 | 54.93 | 16.31 |
| O | 1 | 1.487 | 49.309 | 61.812 | 91.065 | 368 | 52.41 | 15.37 |
| O | 1 | 1.476 | 53.046 | 64.191 | 92.526 | 409 | 57.83 | 17.03 |
| O | 1 | 1.485 | 48.573 | 61.430 | 90.855 | 363 | 51.54 | 15.13 |
| O | 1 | 1.465 | 53.160 | 64.356 | 92.757 | 418 | 58.20 | 17.30 |
| O | 1 | 1.477 | 49.624 | 62.361 | 91.515 | 383 | 53.66 | 15.88 |
| O | 1 | 1.483 | 47.284 | 61.191 | 90.841 | 364 | 51.00 | 15.12 |
| O | 1 | 1.468 | 52.706 | 64.061 | 92.559 | 412 | 57.53 | 17.07 |
| O | 1 | 1.447 | 47.403 | 62.115 | 91.746 | 396 | 53.10 | 16.15 |
| O | 1 | 1.479 | 53.010 | 64.124 | 92.458 | 407 | 57.68 | 16.96 |
| O | 1 | 1.465 | 50.963 | 63.228 | 92.064 | 398 | 55.64 | 16.51 |
| O | 1 | 1.498 | 49.244 | 61.955 | 91.267 | 375 | 52.74 | 15.60 |
| O | 1 | 1.459 | 49.464 | 63.058 | 92.255 | 409 | 55.25 | 16.72 |
| O | 1 | 1.472 | 50.312 | 62.761 | 91.787 | 391 | 54.57 | 16.19 |
| S | 1 | 1.459 | 64.628 | 74.147 | 99.190 | 1208 | 41.38 | 12.66 |
| S | 1 | 1.459 | 64.900 | 75.069 | 99.956 | 1258 | 42.46 | 13.10 |
| S | 1 | 1.462 | 64.834 | 74.712 | 99.666 | 1239 | 42.04 | 12.93 |
| S | 1 | 1.465 | 65.209 | 74.979 | 99.842 | 1250 | 42.36 | 13.04 |
| S | 1 | 1.447 | 64.278 | 74.668 | 99.662 | 1240 | 41.99 | 12.93 |
| S | 1 | 1.459 | 64.996 | 74.442 | 99.395 | 1221 | 41.73 | 12.78 |
| S | 1 | 2.260 | 28.752 | 46.254 | 81.435 | 200 | 8.75 | 2.27 |
| S | 1 | 2.241 | 30.127 | 46.835 | 81.742 | 216 | 9.43 | 2.45 |
| Yb | 1 | 2.210 | 11.924 | 40.514 | 78.453 | 250 | 0.39 | 0.10 |
| Yb | 1 | 2.142 | 12.080 | 40.601 | 78.501 | 263 | 0.41 | 0.10 |
| Os | 1 | 2.059 | 15.561 | 41.666 | 79.056 | 459 | 0.58 | 0.15 |
| Os | 1 | 2.034 | 14.257 | 41.170 | 78.795 | 379 | 0.48 | 0.13 |
| Os | 1 | 2.065 | 14.120 | 41.097 | 78.754 | 366 | 0.47 | 0.12 |

### Limits

As a test, six supercells were drawn from the harmonic phonons' own distribution of displacements, with zero-point motion. This is the rms force that the harmonic constants miss in them, as a share of the whole, at the first of 100, 300 and 600 K where it passes 40%. The test's supercell is smaller than the phonons', and has harmonic constants of its own. A large share need not shift an element's mean frequency much.

| T (K) | All atoms of S3 | O | S | Yb | Os |
| --- | --- | --- | --- | --- | --- |
| 600 | 36% | 40% | 28% | 67% | 30% |

The motion is harmonic, so the peaks are symmetric. These values have no error bar of their own. With the force constants interpolated between the supercell's own wave vectors, S3 has imaginary modes down to 0.78i THz, which are left out of any sum that meets them. At q = (1/2, 0, 1/2) in the conventional cell's reciprocal axes, interpolation gives 0.78i THz, and a supercell that holds that wave vector gives 0.78i THz. So the structure may distort when cold, and values that hang on the lowest modes are unsure. The potential has no spins, so magnetic order, its heat capacity and its coupling to the lattice are left out. For Yb in S3 67% of the rms force isn't harmonic at 600 K, so that element's motion is rough from there. No separate long-range electric term is added to the phonons, so the splitting of longitudinal from transverse optical modes is missing at Γ and rough near it.
